# Simulated properties of Cs3K4Hg9Au2Cl27, polymorph S105

The nominal charges in Cs3K4Hg9Au2Cl27 are Cs +1, K +1, Hg +2, Au +1 and Cl -1. A structure search gave the polymorphs and their orderings their names. “The learned potential” is the interatomic potential of that search. These logs supplement a report on the compound, whose other calculations supply the inputs that aren't derived here.

S105, an ordered state, as relaxed in r²SCAN+rVV10 with no U, in fractional coordinates:
P1; a 9.082, b 9.408, c 15.733, α 101.6, β 94.4, γ 96.8
Cs 0.753 0.132 0.176
Cs 0.585 0.678 0.338
Cs 0.983 0.938 0.928
K 0.923 0.558 0.062
K 0.114 0.400 0.747
K 0.275 0.804 0.620
K 0.458 0.256 0.483
Hg 0.614 0.389 0.775
Hg 0.270 0.952 0.202
Hg 0.417 0.697 0.995
Hg 0.342 0.352 0.096
Hg 0.832 0.043 0.568
Hg 0.055 0.876 0.385
Hg 0.952 0.419 0.452
Hg 0.490 0.101 0.898
Hg 0.768 0.652 0.638
Au 0.636 0.874 0.769
Au 0.098 0.448 0.289
Cl 0.901 0.723 0.496
Cl 0.377 0.030 0.054
Cl 0.272 0.296 0.304
Cl 0.931 0.602 0.263
Cl 0.016 0.904 0.147
Cl 0.833 0.498 0.859
Cl 0.486 0.017 0.302
Cl 0.796 0.070 0.751
Cl 0.267 0.773 0.416
Cl 0.408 0.269 0.682
Cl 0.874 0.026 0.366
Cl 0.802 0.350 0.611
Cl 0.530 0.599 0.558
Cl 0.576 0.972 0.529
Cl 0.082 0.282 0.063
Cl 0.095 0.084 0.589
Cl 0.594 0.428 0.148
Cl 0.001 0.717 0.724
Cl 0.303 0.658 0.155
Cl 0.477 0.680 0.791
Cl 0.412 0.386 0.921
Cl 0.167 0.648 0.930
Cl 0.270 0.004 0.807
Cl 0.715 0.352 0.374
Cl 0.731 0.185 0.969
Cl 0.179 0.452 0.540
Cl 0.673 0.774 0.038
Cs has 9 or 10 Cl at 3.37–3.87 Å; K has 8 or 9 Cl at 3.10–3.74 Å; Hg has 2 to 4 Cl at 2.31–2.81 Å (uncounted ones from 2.83); Au has 2 Cl at 2.28–2.29 Å.
By those neighbours, the Cs polyhedra share corners, edges and faces with one another and form sheets; the K polyhedra share corners and edges with one another and form sheets; no two Hg share an anion; no two Au share an anion. All the bonds between cations and anions together form a three-dimensional network.

A calculation below may use another cell or other axes, or relax the structure again.

## Thermal expansion and heat capacity of polymorph S105

The phonons here are calculated in the learned interatomic potential that was used for the structure search.

A harmonic crystal doesn't expand. A real one does because its frequencies change with strain, so that straining it can lower the phonons' free energy at the cost of some elastic energy. Two routes are taken. The first expands to first order about the static structure, which gives every direction. The second finds the least of the free energy over several volumes, which also gives the bulk modulus against temperature, but it keeps the static shape of the cell at each volume. Neither includes the change of frequency that the phonons' own amplitudes bring.

### Polymorph S105

The structure (P1, 45 atoms) was taken from DFT and relaxed again in the learned potential, since phonons need a structure at rest in the forces that are used. Its volume went from 28.901 to 29.046 Å³ per atom, a change of 0.5%, and the furthest that an atom moved within the cell was 0.202 Å. The conventional cell is then a = 9.071, b = 9.453 and c = 15.766 Å, with α = 101.5°, β = 95.8° and γ = 96.0°.

The force constants come from moving each of the 45 atoms of the primitive cell by ±0.02 Å along three axes, in a supercell of 225 atoms whose shortest repeat is 19.6 Å. On a mesh of 8×8×6 wave vectors, which avoids Γ, the frequencies reach 11.57 THz and average 3.68 THz. The lowest is 0.09 THz, so none is imaginary.

The mesh's modes are spread as follows, per atom of the crystal. Each mode is divided among the elements by their shares of its kinetic energy.

| Frequency (THz) | All | Cl | K | Cs | Au | Hg |
| --- | --- | --- | --- | --- | --- | --- |
| 0.00 to 0.39 | 0.0428 | 0.0122 | 0.0017 | 0.0035 | 0.0062 | 0.0192 |
| 0.39 to 0.77 | 0.1900 | 0.0440 | 0.0078 | 0.0186 | 0.0270 | 0.0927 |
| 0.77 to 1.16 | 0.3115 | 0.0620 | 0.0154 | 0.0381 | 0.0275 | 0.1684 |
| 1.16 to 1.54 | 0.2872 | 0.0734 | 0.0226 | 0.0488 | 0.0251 | 0.1173 |
| 1.54 to 1.93 | 0.2334 | 0.0880 | 0.0291 | 0.0328 | 0.0130 | 0.0705 |
| 1.93 to 2.31 | 0.2087 | 0.1046 | 0.0388 | 0.0190 | 0.0085 | 0.0377 |
| 2.31 to 2.70 | 0.2177 | 0.1425 | 0.0390 | 0.0127 | 0.0044 | 0.0191 |
| 2.70 to 3.09 | 0.2012 | 0.1483 | 0.0297 | 0.0091 | 0.0030 | 0.0110 |
| 3.09 to 3.47 | 0.1771 | 0.1440 | 0.0190 | 0.0063 | 0.0023 | 0.0054 |
| 3.47 to 3.86 | 0.1994 | 0.1663 | 0.0202 | 0.0056 | 0.0024 | 0.0049 |
| 3.86 to 4.24 | 0.1434 | 0.1219 | 0.0144 | 0.0032 | 0.0013 | 0.0027 |
| 4.24 to 4.63 | 0.1272 | 0.1035 | 0.0197 | 0.0015 | 0.0004 | 0.0021 |
| 4.63 to 5.01 | 0.0620 | 0.0531 | 0.0072 | 0.0003 | 0.0008 | 0.0006 |
| 5.01 to 5.40 | 0.0623 | 0.0599 | 0.0013 | 0.0002 | 0.0001 | 0.0008 |
| 5.40 to 5.79 | 0.0463 | 0.0449 | 0.0005 | 0.0001 | 0.0000 | 0.0008 |
| 5.79 to 6.17 | 0.0009 | 0.0009 | 0.0000 | 0.0000 | 0.0000 | 0.0000 |
| 8.49 to 8.87 | 0.0366 | 0.0364 | 0.0000 | 0.0000 | 0.0000 | 0.0001 |
| 8.87 to 9.26 | 0.0853 | 0.0849 | 0.0000 | 0.0000 | 0.0001 | 0.0003 |
| 9.26 to 9.64 | 0.0337 | 0.0334 | 0.0000 | 0.0000 | 0.0001 | 0.0001 |
| 9.64 to 10.03 | 0.0938 | 0.0903 | 0.0000 | 0.0000 | 0.0009 | 0.0025 |
| 10.03 to 10.42 | 0.0618 | 0.0489 | 0.0000 | 0.0000 | 0.0002 | 0.0127 |
| 10.42 to 10.80 | 0.0848 | 0.0652 | 0.0000 | 0.0000 | 0.0097 | 0.0099 |
| 10.80 to 11.19 | 0.0485 | 0.0371 | 0.0000 | 0.0000 | 0.0003 | 0.0111 |
| 11.19 to 11.57 | 0.0444 | 0.0343 | 0.0000 | 0.0000 | 0.0000 | 0.0102 |

#### Heat capacity and entropy

With x = hν/kT, a mode adds k·x²eˣ/(eˣ − 1)² to the heat capacity, k[x/(eˣ − 1) − ln(1 − e⁻ˣ)] to the entropy, and hν/2 + kT ln(1 − e⁻ˣ) to the free energy. These are averaged over the mesh, and given per atom. The mean square frequency is 23.05 THz², which corresponds to a Debye temperature of (h/k)·√(5⟨ν²⟩/3) = 297 K.

| T (K) | Free energy (meV) | Energy (meV) | Entropy (k) | Cv (k) | Cv (J/(g K)) |
| --- | --- | --- | --- | --- | --- |
| 0 | 22.82 | 22.82 | 0.0000 | 0.0000 | 0.0000 |
| 30 | 22.10 | 24.03 | 0.7464 | 1.0589 | 0.1067 |
| 40 | 21.30 | 25.08 | 1.0962 | 1.3761 | 0.1387 |
| 50 | 20.21 | 26.38 | 1.4310 | 1.6238 | 0.1637 |
| 75 | 16.30 | 30.36 | 2.1748 | 2.0340 | 0.2050 |
| 100 | 10.93 | 35.03 | 2.7969 | 2.2852 | 0.2304 |
| 125 | 4.32 | 40.15 | 3.3263 | 2.4560 | 0.2476 |
| 150 | −3.35 | 45.58 | 3.7853 | 2.5768 | 0.2598 |
| 200 | −21.37 | 57.04 | 4.5497 | 2.7287 | 0.2751 |
| 250 | −42.35 | 69.00 | 5.1686 | 2.8141 | 0.2837 |
| 300 | −65.77 | 81.24 | 5.6866 | 2.8657 | 0.2889 |
| 350 | −91.25 | 93.67 | 6.1310 | 2.8989 | 0.2922 |
| 400 | −118.52 | 106.21 | 6.5196 | 2.9212 | 0.2945 |
| 450 | −147.37 | 118.83 | 6.8647 | 2.9370 | 0.2961 |
| 500 | −177.63 | 131.51 | 7.1747 | 2.9485 | 0.2972 |
| 600 | −241.84 | 156.99 | 7.7138 | 2.9638 | 0.2988 |
| 700 | −310.34 | 182.57 | 8.1714 | 2.9732 | 0.2997 |
| 800 | −382.50 | 208.22 | 8.5689 | 2.9793 | 0.3003 |
| 900 | −457.89 | 233.92 | 8.9200 | 2.9836 | 0.3008 |
| 1000 | −536.13 | 259.64 | 9.2346 | 2.9866 | 0.3011 |

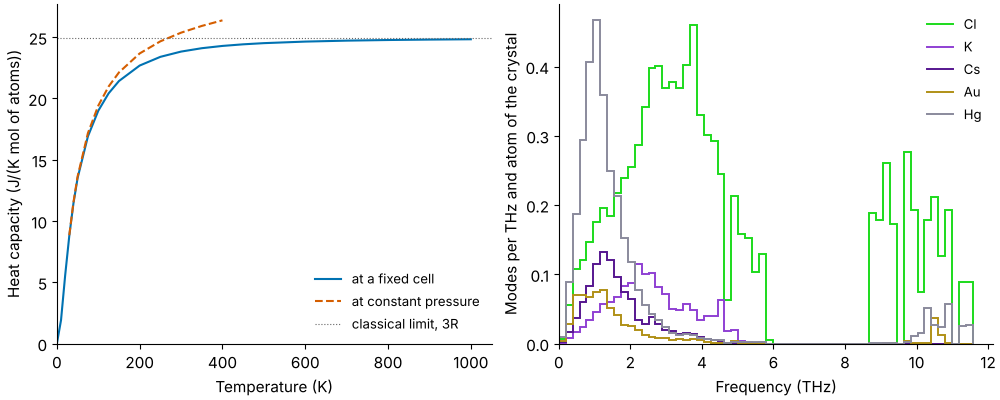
The lattice's heat capacity in S105 (left), and the density of the phonons from which it comes, divided among the elements by their shares of each mode's kinetic energy (right). The curve at constant pressure ends before the strain from warming passes 1.7% in the mean or 3% in one direction.

#### Stiffness

The cell was strained by ±0.6% in each of the six Voigt directions, with shears as engineering strains, and its atoms were relaxed each time. x, y and z are the Cartesian axes in which the conventional cell's unit vectors are a = (1.000, 0.006, −0.010), b = (−0.111, 0.994, 0.001), c = (−0.090, −0.212, 0.973). Stresses are in GPa, and positive in tension.

| Strain | xx | yy | zz | yz | xz | xy | Energy (meV/atom) | Largest shift (Å) |
| --- | --- | --- | --- | --- | --- | --- | --- | --- |
| +xx | 0.166 | 0.064 | 0.065 | 0.014 | 0.029 | −0.004 | 0.091 | 0.033 |
| −xx | −0.176 | −0.071 | −0.070 | −0.015 | −0.030 | 0.003 | 0.095 | 0.035 |
| +yy | 0.064 | 0.121 | 0.051 | 0.009 | 0.004 | −0.025 | 0.068 | 0.037 |
| −yy | −0.071 | −0.131 | −0.055 | −0.010 | −0.005 | 0.026 | 0.071 | 0.041 |
| +zz | 0.065 | 0.051 | 0.142 | 0.005 | 0.002 | 0.006 | 0.078 | 0.030 |
| −zz | −0.070 | −0.056 | −0.152 | −0.005 | −0.002 | −0.007 | 0.083 | 0.026 |
| +yz | 0.014 | 0.009 | 0.005 | 0.035 | 0.009 | −0.001 | 0.019 | 0.011 |
| −yz | −0.015 | −0.011 | −0.005 | −0.035 | −0.009 | 0.000 | 0.020 | 0.011 |
| +xz | 0.028 | 0.004 | 0.001 | 0.009 | 0.040 | 0.014 | 0.024 | 0.032 |
| −xz | −0.031 | −0.005 | −0.003 | −0.009 | −0.042 | −0.014 | 0.024 | 0.026 |
| +xy | −0.005 | −0.027 | 0.005 | −0.001 | 0.013 | 0.037 | 0.021 | 0.030 |
| −xy | 0.002 | 0.024 | −0.007 | 0.000 | −0.014 | −0.038 | 0.022 | 0.029 |

Each column of the stiffness is the difference between two such stresses over 0.012. So C₁₁ = (0.166 − (−0.176))/0.012 = 28.5 GPa. Making the matrix symmetric and giving it the relaxed structure's symmetry changes no entry by more than 0.1 GPa.

| C (GPa) | xx | yy | zz | yz | xz | xy |
| --- | --- | --- | --- | --- | --- | --- |
| xx | 28.5 | 11.3 | 11.3 | 2.4 | 4.9 | −0.6 |
| yy | 11.3 | 21.0 | 8.9 | 1.6 | 0.7 | −4.2 |
| zz | 11.3 | 8.9 | 24.5 | 0.8 | 0.4 | 1.0 |
| yz | 2.4 | 1.6 | 0.8 | 5.8 | 1.5 | −0.1 |
| xz | 4.9 | 0.7 | 0.4 | 1.5 | 6.9 | 2.3 |
| xy | −0.6 | −4.2 | 1.0 | −0.1 | 2.3 | 6.2 |

Its least eigenvalue is 2.8 GPa, so it resists every strain. Its inverse is the compliance S, and one over the sum of S's upper left nine entries is the static bulk modulus under even pressure, 13.2 GPa.

#### Grüneisen parameters

The force constants were calculated again in each of the twelve strained cells. A mode with eigenvector e and angular frequency ω then has γᵢ = −⟨e|∂D/∂εᵢ|e⟩/(2ω²) = −∂ln ω/∂εᵢ, where D is the dynamical matrix, and its volume parameter is the mean of γ along x, y and z. The optical modes at Γ are these. Modes within 0.005 THz share their mean. No separate long-range electric term is added to the phonons, so the splitting of longitudinal from transverse optical modes is missing at Γ and rough near it.

| Mode | THz | Mostly | γ xx | γ yy | γ zz | γ volume |
| --- | --- | --- | --- | --- | --- | --- |
| 4 | 0.40 | Hg 33% | 6.53 | −1.78 | 10.79 | 5.18 |
| 5 | 0.48 | Cl 33% | 3.18 | 9.63 | 7.57 | 6.79 |
| 6 | 0.52 | Hg 58% | 1.39 | 2.75 | 1.25 | 1.80 |
| 7 | 0.55 | Hg 51% | 6.48 | 0.43 | 5.14 | 4.01 |
| 8 | 0.63 | Hg 36% | 2.12 | 2.27 | 2.32 | 2.23 |
| 9 | 0.67 | Hg 41% | 4.35 | 1.64 | 3.21 | 3.07 |
| 10 | 0.70 | Hg 59% | 3.34 | 2.24 | 3.09 | 2.89 |
| 11 | 0.73 | Hg 62% | 2.16 | 1.61 | 2.54 | 2.10 |
| 12 | 0.74 | Hg 52% | 2.61 | 1.29 | 2.75 | 2.22 |
| 13 | 0.82 | Hg 59% | 2.36 | 0.84 | 3.50 | 2.23 |
| 14 | 0.86 | Hg 56% | 0.85 | 1.55 | 3.83 | 2.08 |
| 15 | 0.89 | Hg 42% | 3.07 | 2.71 | 3.06 | 2.95 |
| 16 | 0.90 | Hg 62% | 0.55 | 0.84 | 2.08 | 1.16 |
| 17 | 0.91 | Hg 48% | 2.15 | 1.75 | 2.74 | 2.21 |
| 18 | 0.94 | Hg 45% | 1.74 | 2.16 | 2.08 | 1.99 |
| 19 | 0.97 | Hg 66% | 1.57 | 1.39 | 3.67 | 2.21 |
| 20 | 1.00 | Hg 52% | 1.74 | −1.73 | 2.02 | 0.68 |
| 21 | 1.06 | Hg 55% | 1.02 | 0.66 | 1.48 | 1.05 |
| 22 | 1.06 | Hg 50% | 1.02 | 0.66 | 1.48 | 1.05 |
| 23 | 1.11 | Hg 48% | 1.75 | 1.26 | 1.67 | 1.56 |
| 24 | 1.12 | Hg 52% | 1.53 | 1.47 | 1.65 | 1.55 |
| 25 | 1.14 | Hg 53% | 1.24 | 1.39 | 1.92 | 1.51 |
| 26 | 1.19 | Hg 59% | 0.71 | 0.40 | 1.88 | 1.00 |
| 27 | 1.21 | Hg 49% | 1.92 | 1.88 | 1.75 | 1.85 |
| 28 | 1.24 | Hg 38% | 1.42 | 1.57 | 2.00 | 1.66 |
| 29 | 1.27 | Hg 49% | 1.50 | 1.44 | 1.47 | 1.47 |
| 30 | 1.29 | Hg 38% | 1.00 | 1.02 | 1.36 | 1.12 |
| 31 | 1.33 | Hg 39% | 1.45 | 0.90 | 2.18 | 1.51 |
| 32 | 1.36 | Hg 56% | 1.63 | 1.27 | 1.26 | 1.39 |
| 33 | 1.37 | Hg 44% | 1.90 | 1.13 | 2.40 | 1.81 |
| 34 | 1.41 | Hg 43% | 2.03 | 1.68 | 1.80 | 1.84 |
| 35 | 1.43 | Cs 25% | 2.20 | 1.15 | 2.76 | 2.04 |
| 36 | 1.48 | Cl 32% | 1.30 | 1.82 | 2.17 | 1.76 |
| 37 | 1.51 | Hg 36% | 1.61 | 1.53 | 1.60 | 1.58 |
| 38 | 1.57 | Hg 45% | 1.58 | 1.23 | 1.44 | 1.42 |
| 39 | 1.58 | Cl 33% | 1.08 | 0.80 | 2.11 | 1.33 |
| 40 | 1.61 | Cl 37% | 1.50 | 1.45 | 1.29 | 1.41 |
| 41 | 1.66 | Cl 37% | 2.15 | 1.87 | 1.96 | 1.99 |
| 42 | 1.68 | Hg 60% | 3.08 | 1.89 | 1.44 | 2.14 |
| 43 | 1.69 | Cl 37% | 1.43 | 1.02 | 2.46 | 1.63 |
| 44 | 1.76 | Cl 50% | 1.18 | 1.49 | 0.63 | 1.10 |
| 45 | 1.78 | Cl 45% | 0.92 | 1.59 | 1.27 | 1.26 |
| 46 | 1.84 | Cl 40% | 2.04 | 1.72 | 1.22 | 1.66 |
| 47 | 1.86 | Hg 40% | 1.58 | 1.39 | 1.12 | 1.36 |
| 48 | 1.91 | Cl 35% | 0.93 | 1.20 | 1.88 | 1.34 |
| 49 | 1.92 | Cl 44% | 1.21 | 1.12 | 1.86 | 1.40 |
| 50 | 1.96 | Cl 34% | 2.06 | 1.59 | 2.68 | 2.11 |
| 51 | 1.98 | Cl 61% | 1.56 | 1.44 | 1.46 | 1.49 |
| 52 | 2.08 | Cl 49% | 1.53 | 0.44 | 2.29 | 1.42 |
| 53 | 2.10 | Cl 56% | 1.42 | 0.82 | 1.83 | 1.36 |
| 54 | 2.16 | Cl 53% | 1.43 | 0.93 | 1.29 | 1.22 |
| 55 | 2.22 | Cl 59% | 1.32 | 0.90 | 2.17 | 1.46 |
| 56 | 2.23 | Cl 47% | 0.71 | 0.66 | 1.86 | 1.08 |
| 57 | 2.28 | Cl 60% | 2.00 | 0.82 | 1.72 | 1.51 |
| 58 | 2.32 | Cl 56% | 1.80 | 1.47 | 1.19 | 1.49 |
| 59 | 2.37 | Cl 44% | 2.42 | 1.14 | 1.68 | 1.75 |
| 60 | 2.41 | Cl 61% | 1.81 | 0.84 | 1.58 | 1.41 |
| 61 | 2.51 | Cl 65% | 1.44 | 1.10 | 1.64 | 1.40 |
| 62 | 2.52 | Cl 71% | 1.86 | 1.82 | 1.35 | 1.67 |
| 63 | 2.54 | Cl 69% | 2.05 | 0.69 | 1.95 | 1.56 |
| 64 | 2.57 | Cl 68% | 1.44 | 0.66 | 1.81 | 1.30 |
| 65 | 2.61 | Cl 72% | 1.84 | 1.27 | 1.57 | 1.56 |
| 66 | 2.62 | Cl 67% | 1.96 | 0.99 | 1.77 | 1.57 |
| 67 | 2.63 | Cl 64% | 1.59 | 0.98 | 1.44 | 1.34 |
| 68 | 2.75 | Cl 69% | 1.90 | 1.27 | 1.47 | 1.55 |
| 69 | 2.76 | Cl 69% | 1.13 | 0.93 | 1.64 | 1.23 |
| 70 | 2.77 | Cl 72% | 1.61 | 1.50 | 2.12 | 1.74 |
| 71 | 2.83 | Cl 79% | 1.87 | 1.24 | 1.37 | 1.49 |
| 72 | 2.89 | Cl 70% | 2.72 | 2.21 | 1.23 | 2.05 |
| 73 | 2.90 | Cl 73% | 1.35 | 1.25 | 2.00 | 1.54 |
| 74 | 2.94 | Cl 77% | 1.50 | 1.52 | 1.69 | 1.57 |
| 75 | 2.98 | Cl 66% | 1.51 | 1.48 | 1.66 | 1.55 |
| 76 | 3.03 | Cl 84% | 1.61 | 1.68 | 1.56 | 1.62 |
| 77 | 3.09 | Cl 80% | 2.17 | 1.08 | 1.16 | 1.47 |
| 78 | 3.12 | Cl 78% | 1.24 | 1.46 | 1.84 | 1.51 |
| 79 | 3.16 | Cl 86% | 1.75 | 1.73 | 1.48 | 1.65 |
| 80 | 3.22 | Cl 81% | 1.88 | 1.83 | 0.87 | 1.53 |
| 81 | 3.25 | Cl 82% | 2.00 | 1.48 | 1.44 | 1.64 |
| 82 | 3.30 | Cl 73% | 1.56 | 1.21 | 2.56 | 1.78 |
| 83 | 3.35 | Cl 85% | 1.06 | 0.96 | 1.89 | 1.30 |
| 84 | 3.36 | Cl 85% | 0.83 | 1.43 | 1.39 | 1.22 |
| 85 | 3.44 | Cl 88% | 0.94 | 1.01 | 1.50 | 1.15 |
| 86 | 3.53 | Cl 73% | 1.18 | 0.91 | 1.71 | 1.27 |
| 87 | 3.57 | Cl 76% | 1.65 | 1.29 | 1.61 | 1.52 |
| 88 | 3.60 | Cl 85% | 1.16 | 1.02 | 2.00 | 1.39 |
| 89 | 3.66 | Cl 85% | 1.23 | 1.68 | 1.40 | 1.44 |
| 90 | 3.69 | Cl 83% | 1.13 | 1.11 | 1.42 | 1.22 |
| 91 | 3.76 | Cl 93% | 1.24 | 1.08 | 0.99 | 1.10 |
| 92 | 3.82 | Cl 82% | 1.08 | 1.28 | 1.35 | 1.23 |
| 93 | 3.83 | Cl 88% | 1.08 | 1.28 | 1.35 | 1.23 |
| 94 | 3.87 | Cl 84% | 0.88 | 0.54 | 2.30 | 1.24 |
| 95 | 3.92 | Cl 76% | 1.16 | 1.96 | 1.30 | 1.47 |
| 96 | 3.98 | Cl 84% | 1.33 | 1.54 | 1.59 | 1.49 |
| 97 | 4.03 | Cl 85% | 1.04 | 1.94 | 1.20 | 1.39 |
| 98 | 4.09 | Cl 85% | 1.17 | 1.34 | 1.40 | 1.30 |
| 99 | 4.15 | Cl 90% | 1.26 | 1.15 | 1.84 | 1.42 |
| 100 | 4.22 | Cl 83% | 1.03 | 0.86 | 1.84 | 1.24 |
| 101 | 4.29 | Cl 86% | 1.12 | 0.97 | 1.74 | 1.28 |
| 102 | 4.36 | Cl 81% | 1.51 | 0.82 | 1.79 | 1.37 |
| 103 | 4.40 | Cl 90% | 1.11 | 1.09 | 1.56 | 1.25 |
| 104 | 4.51 | Cl 74% | 1.02 | 1.36 | 1.13 | 1.17 |
| 105 | 4.59 | Cl 79% | 1.32 | 1.33 | 1.35 | 1.33 |
| 106 | 4.60 | Cl 82% | 1.38 | 1.06 | 1.99 | 1.48 |
| 107 | 4.89 | Cl 94% | 0.59 | 0.50 | 3.17 | 1.42 |
| 108 | 5.01 | Cl 88% | 1.04 | 1.19 | 1.63 | 1.29 |
| 109 | 5.03 | Cl 93% | 0.70 | 2.07 | 0.93 | 1.23 |
| 110 | 5.18 | Cl 97% | 0.70 | 1.48 | 0.99 | 1.06 |
| 111 | 5.37 | Cl 96% | 0.66 | 1.06 | 0.94 | 0.89 |
| 112 | 5.49 | Cl 98% | 0.19 | 1.39 | −0.19 | 0.46 |
| 113 | 5.76 | Cl 96% | 0.33 | 0.69 | 1.03 | 0.69 |
| 114 | 8.75 | Cl 100% | 0.75 | 0.06 | 0.25 | 0.35 |
| 115 | 8.85 | Cl 99% | 0.86 | 0.13 | 0.30 | 0.43 |
| 116 | 8.99 | Cl 100% | 0.38 | −0.28 | 0.10 | 0.06 |
| 117 | 9.07 | Cl 99% | 0.90 | 0.09 | 0.24 | 0.41 |
| 118 | 9.25 | Cl 99% | 0.48 | −0.10 | 0.07 | 0.15 |
| 119 | 9.29 | Cl 100% | 0.52 | −0.13 | 0.11 | 0.17 |
| 120 | 9.36 | Cl 99% | 0.48 | −0.12 | −0.33 | 0.01 |
| 121 | 9.66 | Cl 97% | 0.38 | 0.31 | 0.16 | 0.28 |
| 122 | 9.80 | Cl 100% | 0.33 | 0.15 | 0.16 | 0.21 |
| 123 | 9.81 | Cl 97% | 0.50 | 0.30 | 0.20 | 0.33 |
| 124 | 10.00 | Cl 91% | 0.74 | 0.32 | 0.28 | 0.45 |
| 125 | 10.04 | Cl 86% | 0.91 | 0.57 | 0.44 | 0.64 |
| 126 | 10.31 | Cl 78% | 1.01 | 0.14 | 0.28 | 0.48 |
| 127 | 10.36 | Cl 77% | 0.88 | −0.07 | 0.30 | 0.37 |
| 128 | 10.52 | Cl 75% | 0.05 | 0.09 | 0.08 | 0.07 |
| 129 | 10.56 | Cl 77% | 0.31 | −0.20 | 0.17 | 0.09 |
| 130 | 10.60 | Cl 78% | 0.45 | 0.09 | 0.19 | 0.25 |
| 131 | 10.69 | Cl 77% | 0.39 | −0.36 | 0.20 | 0.08 |
| 132 | 10.82 | Cl 76% | 0.44 | −0.04 | 0.02 | 0.14 |
| 133 | 10.92 | Cl 76% | 0.41 | −0.08 | −0.25 | 0.03 |
| 134 | 11.20 | Cl 78% | 0.54 | 0.21 | 0.11 | 0.29 |
| 135 | 11.49 | Cl 77% | 1.04 | 0.34 | 0.35 | 0.58 |

Over the whole mesh, with the branches numbered by frequency at each wave vector:

| Branch | Range (THz) | Mean γ | Its standard deviation | Heat capacity at 300 K (k) | Mostly |
| --- | --- | --- | --- | --- | --- |
| 1 | 0.09 to 0.35 | 10.53 | 7.56 | 0.989 | Hg 42% |
| 2 | 0.13 to 0.45 | 5.06 | 1.79 | 1.000 | Hg 48% |
| 3 | 0.20 to 0.50 | 4.31 | 1.19 | 1.000 | Hg 44% |
| 4 | 0.38 to 0.54 | 3.93 | 0.97 | 1.000 | Hg 41% |
| 5 | 0.43 to 0.60 | 3.25 | 0.83 | 0.999 | Hg 47% |
| 6 | 0.50 to 0.63 | 2.89 | 0.56 | 0.999 | Hg 51% |
| 7 | 0.53 to 0.67 | 2.61 | 0.55 | 0.999 | Hg 52% |
| 8 | 0.58 to 0.72 | 2.46 | 0.50 | 0.999 | Hg 50% |
| 9 | 0.63 to 0.76 | 2.53 | 0.45 | 0.999 | Hg 52% |
| 10 | 0.67 to 0.79 | 2.30 | 0.46 | 0.999 | Hg 52% |
| 11 | 0.72 to 0.81 | 2.18 | 0.48 | 0.999 | Hg 56% |
| 12 | 0.74 to 0.84 | 2.14 | 0.42 | 0.999 | Hg 55% |
| 13 | 0.79 to 0.87 | 1.91 | 0.38 | 0.999 | Hg 54% |
| 14 | 0.82 to 0.90 | 1.71 | 0.41 | 0.998 | Hg 54% |
| 15 | 0.86 to 0.93 | 1.66 | 0.38 | 0.998 | Hg 56% |
| 16 | 0.88 to 0.97 | 1.74 | 0.36 | 0.998 | Hg 55% |
| 17 | 0.91 to 1.00 | 1.67 | 0.32 | 0.998 | Hg 54% |
| 18 | 0.94 to 1.02 | 1.60 | 0.29 | 0.998 | Hg 56% |
| 19 | 0.97 to 1.04 | 1.64 | 0.30 | 0.998 | Hg 55% |
| 20 | 1.00 to 1.06 | 1.59 | 0.28 | 0.998 | Hg 56% |
| 21 | 1.04 to 1.08 | 1.54 | 0.27 | 0.998 | Hg 55% |
| 22 | 1.05 to 1.11 | 1.51 | 0.22 | 0.998 | Hg 53% |
| 23 | 1.08 to 1.14 | 1.51 | 0.27 | 0.997 | Hg 51% |
| 24 | 1.10 to 1.16 | 1.55 | 0.24 | 0.997 | Hg 49% |
| 25 | 1.13 to 1.19 | 1.49 | 0.23 | 0.997 | Hg 50% |
| 26 | 1.15 to 1.22 | 1.46 | 0.20 | 0.997 | Hg 47% |
| 27 | 1.19 to 1.24 | 1.52 | 0.25 | 0.997 | Hg 44% |
| 28 | 1.21 to 1.27 | 1.57 | 0.21 | 0.997 | Hg 44% |
| 29 | 1.24 to 1.30 | 1.62 | 0.21 | 0.997 | Hg 42% |
| 30 | 1.27 to 1.32 | 1.61 | 0.22 | 0.996 | Hg 41% |
| 31 | 1.30 to 1.35 | 1.58 | 0.18 | 0.996 | Hg 42% |
| 32 | 1.32 to 1.38 | 1.55 | 0.18 | 0.996 | Hg 41% |
| 33 | 1.35 to 1.40 | 1.58 | 0.21 | 0.996 | Hg 41% |
| 34 | 1.38 to 1.42 | 1.56 | 0.18 | 0.996 | Hg 37% |
| 35 | 1.39 to 1.47 | 1.60 | 0.21 | 0.996 | Hg 37% |
| 36 | 1.43 to 1.50 | 1.61 | 0.18 | 0.995 | Hg 38% |
| 37 | 1.46 to 1.54 | 1.52 | 0.22 | 0.995 | Hg 37% |
| 38 | 1.49 to 1.58 | 1.51 | 0.18 | 0.995 | Hg 35% |
| 39 | 1.54 to 1.60 | 1.54 | 0.16 | 0.995 | Hg 36% |
| 40 | 1.57 to 1.63 | 1.66 | 0.16 | 0.995 | Cl 35% |
| 41 | 1.60 to 1.67 | 1.63 | 0.24 | 0.994 | Cl 36% |
| 42 | 1.65 to 1.72 | 1.57 | 0.20 | 0.994 | Cl 35% |
| 43 | 1.67 to 1.76 | 1.52 | 0.18 | 0.994 | Cl 37% |
| 44 | 1.73 to 1.79 | 1.45 | 0.16 | 0.993 | Cl 39% |
| 45 | 1.76 to 1.84 | 1.61 | 0.18 | 0.993 | Cl 40% |
| 46 | 1.79 to 1.88 | 1.61 | 0.15 | 0.993 | Cl 38% |
| 47 | 1.84 to 1.91 | 1.58 | 0.17 | 0.993 | Cl 44% |
| 48 | 1.87 to 1.96 | 1.53 | 0.22 | 0.992 | Cl 47% |
| 49 | 1.90 to 1.99 | 1.63 | 0.26 | 0.992 | Cl 45% |
| 50 | 1.94 to 2.03 | 1.62 | 0.23 | 0.992 | Cl 46% |
| 51 | 1.98 to 2.07 | 1.77 | 0.24 | 0.991 | Cl 47% |
| 52 | 2.04 to 2.11 | 1.60 | 0.17 | 0.991 | Cl 47% |
| 53 | 2.08 to 2.16 | 1.52 | 0.18 | 0.991 | Cl 46% |
| 54 | 2.12 to 2.20 | 1.43 | 0.19 | 0.990 | Cl 50% |
| 55 | 2.18 to 2.26 | 1.50 | 0.20 | 0.990 | Cl 55% |
| 56 | 2.23 to 2.28 | 1.45 | 0.18 | 0.989 | Cl 56% |
| 57 | 2.25 to 2.31 | 1.52 | 0.16 | 0.989 | Cl 58% |
| 58 | 2.28 to 2.35 | 1.63 | 0.15 | 0.989 | Cl 57% |
| 59 | 2.33 to 2.44 | 1.59 | 0.13 | 0.988 | Cl 59% |
| 60 | 2.38 to 2.45 | 1.53 | 0.15 | 0.988 | Cl 64% |
| 61 | 2.42 to 2.50 | 1.54 | 0.16 | 0.987 | Cl 67% |
| 62 | 2.45 to 2.53 | 1.58 | 0.19 | 0.987 | Cl 67% |
| 63 | 2.49 to 2.56 | 1.47 | 0.17 | 0.986 | Cl 68% |
| 64 | 2.53 to 2.60 | 1.46 | 0.20 | 0.986 | Cl 66% |
| 65 | 2.57 to 2.62 | 1.49 | 0.19 | 0.986 | Cl 65% |
| 66 | 2.60 to 2.66 | 1.34 | 0.15 | 0.985 | Cl 68% |
| 67 | 2.63 to 2.70 | 1.38 | 0.14 | 0.985 | Cl 69% |
| 68 | 2.69 to 2.75 | 1.49 | 0.13 | 0.984 | Cl 71% |
| 69 | 2.70 to 2.79 | 1.49 | 0.14 | 0.984 | Cl 72% |
| 70 | 2.74 to 2.83 | 1.45 | 0.15 | 0.984 | Cl 73% |
| 71 | 2.78 to 2.87 | 1.48 | 0.16 | 0.983 | Cl 74% |
| 72 | 2.84 to 2.94 | 1.46 | 0.17 | 0.983 | Cl 74% |
| 73 | 2.87 to 2.97 | 1.41 | 0.15 | 0.982 | Cl 74% |
| 74 | 2.90 to 3.02 | 1.43 | 0.16 | 0.982 | Cl 74% |
| 75 | 2.95 to 3.05 | 1.50 | 0.14 | 0.981 | Cl 74% |
| 76 | 3.00 to 3.10 | 1.43 | 0.16 | 0.980 | Cl 76% |
| 77 | 3.05 to 3.14 | 1.43 | 0.14 | 0.980 | Cl 79% |
| 78 | 3.12 to 3.18 | 1.47 | 0.14 | 0.979 | Cl 82% |
| 79 | 3.15 to 3.22 | 1.45 | 0.11 | 0.979 | Cl 82% |
| 80 | 3.19 to 3.27 | 1.46 | 0.13 | 0.978 | Cl 80% |
| 81 | 3.23 to 3.32 | 1.44 | 0.15 | 0.977 | Cl 81% |
| 82 | 3.28 to 3.37 | 1.43 | 0.14 | 0.977 | Cl 80% |
| 83 | 3.34 to 3.42 | 1.36 | 0.13 | 0.976 | Cl 83% |
| 84 | 3.37 to 3.48 | 1.43 | 0.15 | 0.975 | Cl 83% |
| 85 | 3.43 to 3.53 | 1.39 | 0.12 | 0.974 | Cl 81% |
| 86 | 3.51 to 3.58 | 1.32 | 0.10 | 0.974 | Cl 81% |
| 87 | 3.54 to 3.62 | 1.35 | 0.11 | 0.973 | Cl 81% |
| 88 | 3.59 to 3.66 | 1.44 | 0.10 | 0.972 | Cl 83% |
| 89 | 3.64 to 3.72 | 1.48 | 0.09 | 0.972 | Cl 82% |
| 90 | 3.68 to 3.75 | 1.33 | 0.16 | 0.971 | Cl 83% |
| 91 | 3.73 to 3.79 | 1.24 | 0.15 | 0.970 | Cl 87% |
| 92 | 3.77 to 3.83 | 1.30 | 0.14 | 0.970 | Cl 86% |
| 93 | 3.80 to 3.87 | 1.28 | 0.13 | 0.969 | Cl 85% |
| 94 | 3.84 to 3.92 | 1.31 | 0.11 | 0.969 | Cl 87% |
| 95 | 3.89 to 3.95 | 1.25 | 0.17 | 0.968 | Cl 85% |
| 96 | 3.94 to 4.03 | 1.30 | 0.09 | 0.967 | Cl 85% |
| 97 | 4.00 to 4.11 | 1.31 | 0.10 | 0.966 | Cl 85% |
| 98 | 4.04 to 4.17 | 1.43 | 0.11 | 0.965 | Cl 84% |
| 99 | 4.13 to 4.22 | 1.35 | 0.15 | 0.964 | Cl 85% |
| 100 | 4.17 to 4.28 | 1.31 | 0.11 | 0.963 | Cl 85% |
| 101 | 4.26 to 4.32 | 1.32 | 0.11 | 0.962 | Cl 85% |
| 102 | 4.30 to 4.37 | 1.29 | 0.09 | 0.961 | Cl 85% |
| 103 | 4.37 to 4.50 | 1.26 | 0.11 | 0.959 | Cl 81% |
| 104 | 4.44 to 4.56 | 1.40 | 0.14 | 0.958 | Cl 76% |
| 105 | 4.54 to 4.68 | 1.33 | 0.10 | 0.956 | Cl 80% |
| 106 | 4.58 to 4.75 | 1.32 | 0.06 | 0.955 | Cl 76% |
| 107 | 4.89 to 4.93 | 1.41 | 0.04 | 0.950 | Cl 93% |
| 108 | 4.94 to 5.01 | 1.48 | 0.09 | 0.949 | Cl 85% |
| 109 | 5.00 to 5.15 | 1.16 | 0.06 | 0.947 | Cl 95% |
| 110 | 5.18 to 5.28 | 0.88 | 0.15 | 0.944 | Cl 97% |
| 111 | 5.29 to 5.45 | 0.83 | 0.07 | 0.941 | Cl 96% |
| 112 | 5.47 to 5.65 | 0.57 | 0.06 | 0.937 | Cl 97% |
| 113 | 5.75 to 5.79 | 0.67 | 0.01 | 0.932 | Cl 97% |
| 114 | 8.75 to 8.87 | 0.39 | 0.03 | 0.850 | Cl 100% |
| 115 | 8.78 to 8.93 | 0.38 | 0.04 | 0.848 | Cl 99% |
| 116 | 8.99 to 9.03 | 0.36 | 0.14 | 0.844 | Cl 100% |
| 117 | 9.05 to 9.13 | 0.18 | 0.13 | 0.841 | Cl 99% |
| 118 | 9.18 to 9.25 | 0.14 | 0.02 | 0.837 | Cl 100% |
| 119 | 9.24 to 9.29 | 0.15 | 0.03 | 0.835 | Cl 100% |
| 120 | 9.36 to 9.39 | 0.00 | 0.01 | 0.832 | Cl 99% |
| 121 | 9.65 to 9.69 | 0.29 | 0.01 | 0.822 | Cl 97% |
| 122 | 9.78 to 9.84 | 0.30 | 0.03 | 0.818 | Cl 98% |
| 123 | 9.81 to 9.87 | 0.27 | 0.04 | 0.817 | Cl 99% |
| 124 | 9.88 to 9.99 | 0.34 | 0.06 | 0.814 | Cl 95% |
| 125 | 10.02 to 10.08 | 0.71 | 0.02 | 0.810 | Cl 83% |
| 126 | 10.29 to 10.31 | 0.41 | 0.03 | 0.801 | Cl 77% |
| 127 | 10.36 to 10.41 | 0.42 | 0.02 | 0.798 | Cl 78% |
| 128 | 10.48 to 10.56 | 0.09 | 0.02 | 0.794 | Cl 76% |
| 129 | 10.54 to 10.59 | 0.08 | 0.02 | 0.792 | Cl 77% |
| 130 | 10.58 to 10.64 | 0.24 | 0.02 | 0.791 | Cl 78% |
| 131 | 10.69 to 10.84 | 0.10 | 0.02 | 0.786 | Cl 77% |
| 132 | 10.82 to 10.93 | 0.13 | 0.02 | 0.782 | Cl 77% |
| 133 | 10.92 to 10.96 | 0.07 | 0.04 | 0.780 | Cl 77% |
| 134 | 11.20 to 11.25 | 0.29 | 0.01 | 0.770 | Cl 77% |
| 135 | 11.49 to 11.57 | 0.56 | 0.02 | 0.759 | Cl 77% |

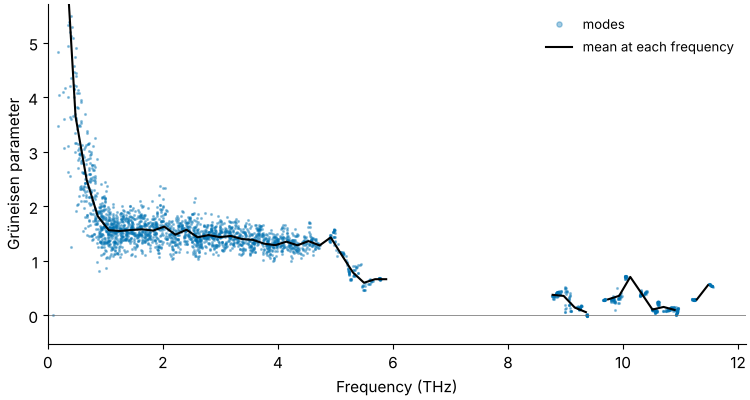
The volume Grüneisen parameters of 2,500 modes of S105 picked at random from the mesh, of which 21 lie outside the plot. A positive one softens as the crystal swells. Modes with a negative one hold 0.4% of the heat capacity at 300 K.

#### Expansion to first order

Warming at a fixed cell builds up a thermal pressure, positive in compression, whose slope with temperature is Σ c·γᵢ/V over the modes, where c is a mode's heat capacity. Letting the cell yield turns that into α = S·Σ c·γ/V. At 300 K, Cv = 2.8657 k per atom and V = 29.046 Å³ per atom, so Cv/V = 1.3622 MPa/K.

| Direction | γ, weighted by heat capacity | Thermal pressure's slope (MPa/K) | α (10⁻⁶/K) |
| --- | --- | --- | --- |
| xx | 1.526 | 2.079 | 29.81 |
| yy | 1.247 | 1.699 | 31.67 |
| zz | 1.730 | 2.356 | 72.32 |
| yz | 0.041 | 0.056 | −27.98 |
| xz | 0.200 | 0.273 | 23.97 |
| xy | −0.104 | −0.142 | −19.93 |

The first three add up to a volume coefficient of 133.8×10⁻⁶/K, and the shears are engineering strains. The tensor's principal values are 20.7, 32.3, 80.8×10⁻⁶/K. Zero-point motion alone swells the static cell by 0.71% in volume. The heat capacity at constant pressure adds T·V·α·C·α, which is 0.1855 k per atom at 300 K.

| T (K) | γ = αBV/Cv | α along a (10⁻⁶/K) | along b | along c | α volume | Volume over the static one (%) | Cp (J/(K mol of atoms)) |
| --- | --- | --- | --- | --- | --- | --- | --- |
| 30 | 1.822 | 11.49 | 19.10 | 38.56 | 69.40 | 0.815 | 8.847 |
| 40 | 1.702 | 15.64 | 22.39 | 46.84 | 84.28 | 0.892 | 11.523 |
| 50 | 1.633 | 18.64 | 24.99 | 53.03 | 95.42 | 0.982 | 13.630 |
| 75 | 1.534 | 22.95 | 29.20 | 62.33 | 112.28 | 1.244 | 17.179 |
| 100 | 1.469 | 25.17 | 31.29 | 66.89 | 120.75 | 1.537 | 19.413 |
| 125 | 1.420 | 26.52 | 32.36 | 69.35 | 125.45 | 1.845 | 20.978 |
| 150 | 1.384 | 27.43 | 32.94 | 70.79 | 128.30 | 2.162 | 22.128 |
| 200 | 1.338 | 28.52 | 33.47 | 72.30 | 131.39 | 2.812 | 23.675 |
| 250 | 1.313 | 29.11 | 33.70 | 73.03 | 132.93 | 3.474 | 24.665 |
| 300 | 1.298 | 29.46 | 33.81 | 73.43 | 133.80 | 4.141 | 25.370 |
| 350 | 1.288 | 29.69 | 33.88 | 73.68 | 134.34 | 4.811 | 25.919 |
| 400 | 1.282 | 29.84 | 33.92 | 73.84 | 134.69 | 5.484 | 26.377 |

Under 30 K the mesh is too coarse for the few modes that count. By 450 K the strain from warming has passed 1.7% in the mean or 3% in one direction, and a theory of first order gives no value.

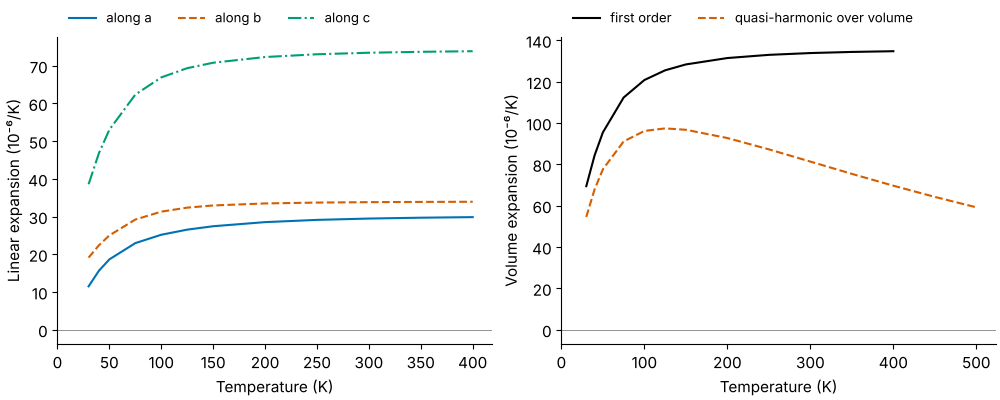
The coefficients of thermal expansion of S105, along the conventional cell's axes to first order (left) and of its volume (right). The first-order curves end before the strain from warming passes 1.7% in the mean or 3% in one direction. The quasi-harmonic curve ends where its least free energy leaves the volumes in the fit, or at 1,000 K.

#### The quasi-harmonic approximation over volume

At each of these volumes the cell's shape and the atoms were relaxed in the static potential, and the phonons were calculated again. Energies are in meV per atom, the static one being measured from the static minimum.

| Change (%) | Volume (Å³/atom) | Static energy | Static pressure (GPa) | Lowest mode (THz) | Mean (THz) | Phonons' free energy at 0 K | 300 K | 600 K | 900 K | In the fit |
| --- | --- | --- | --- | --- | --- | --- | --- | --- | --- | --- |
| −3.5 | 28.029 | 1.69 | 0.569 | 0.10 | 3.792 | 23.52 | −62.04 | −234.49 | −446.89 | yes |
| −2.0 | 28.465 | 0.52 | 0.299 | 0.10 | 3.741 | 23.21 | −63.58 | −237.52 | −451.42 | yes |
| −1.0 | 28.756 | 0.13 | 0.141 | 0.09 | 3.708 | 23.00 | −64.79 | −239.92 | −455.01 | yes |
| 0.0 | 29.046 | 0.00 | 0.000 | 0.09 | 3.679 | 22.82 | −65.76 | −241.82 | −457.85 | yes |
| 1.0 | 29.336 | 0.11 | −0.124 | 0.09 | 3.654 | 22.67 | −66.67 | −243.61 | −460.52 | yes |
| 2.0 | 29.627 | 0.44 | −0.233 | 0.09 | 3.632 | 22.53 | −67.33 | −244.93 | −462.49 | yes |
| 3.5 | 30.063 | 1.28 | −0.378 | 0.07 | 3.599 | 22.33 | −68.45 | −247.12 | −465.77 | yes |
| 5.0 | 30.498 | 2.46 | −0.495 | 0.07 | 3.571 | 22.15 | −69.24 | −248.68 | −468.11 | yes |
| 7.0 | 31.079 | 4.52 | −0.639 | 0.05 | 3.529 | 21.89 | −70.72 | −251.60 | −472.47 | no |
| 9.5 | 31.805 | 7.78 | −0.787 | 0.03 | 3.488 | 21.64 | −71.93 | −253.99 | −476.04 | no |

Modes that are imaginary or under 0.1 THz are left out of the sums, and take their entropy with them. So the fit uses the longest run of volumes round the static one in which a real lowest mode keeps a third of its frequency, the share that is left out changes by under 0.05%, the cell relaxed, and the results lie on smooth curves.

The static energy is fitted by a third-order Birch–Murnaghan curve, which gives the calculated pressures within 0.01 GPa, and the phonons' free energy by a parabola, which misses it at 300 K by at most 0.135 meV per atom. Their sum F is least at the equilibrium volume. There B = V·∂²F/∂V², α = (∂s/∂V)/B with s the entropy, and Cp = Cv + T·V·B·α².

| T (K) | Volume (Å³/atom) | B (GPa) | α volume (10⁻⁶/K) | The same to first order | Cp (J/(K mol of atoms)) |
| --- | --- | --- | --- | --- | --- |
| 0 | 29.2502 | 13.1 | 0.0 | 0.0 | 0.000 |
| 50 | 29.3126 | 13.2 | 77.6 | 95.4 | 13.662 |
| 75 | 29.3749 | 13.2 | 91.0 | 112.3 | 17.139 |
| 100 | 29.4441 | 13.2 | 96.1 | 120.8 | 19.287 |
| 125 | 29.5156 | 13.2 | 97.4 | 125.5 | 20.759 |
| 150 | 29.5872 | 13.3 | 96.7 | 128.3 | 21.809 |
| 200 | 29.7280 | 13.5 | 92.7 | 131.4 | 23.141 |
| 250 | 29.8625 | 13.7 | 87.2 | 132.9 | 23.896 |
| 300 | 29.9884 | 14.0 | 81.3 | 133.8 | 24.351 |
| 350 | 30.1063 | 14.3 | 75.4 | 134.3 | 24.638 |
| 400 | 30.2156 | 14.7 | 69.6 | 134.7 | 24.824 |
| 450 | 30.3168 | 15.2 | 64.2 | none | 24.946 |
| 500 | 30.4100 | 15.7 | 59.2 | none | 25.028 |

By 600 K the least free energy has left the volumes in the fit, and no value is given.

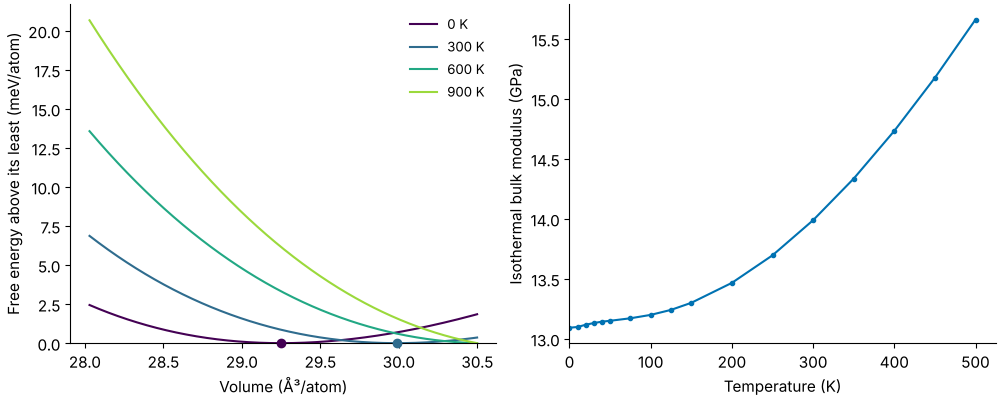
The fitted quasi-harmonic free energy of S105 against volume, each curve measured from its own lowest value, with a dot on each minimum that lies inside the range (left). The bulk modulus is the curvature at the minimum (right).

#### Error bars

The first-order calculation was repeated with a supercell of 135 atoms, a mesh of 6×6×4 and strains of ±1.0%. Its lowest mode is 0.13i THz. At 300 K the two runs give the following.

| Run | α along a (10⁻⁶/K) | along b | along c | α volume | γ = αBV/Cv | Static B (GPa) | Cp (J/(K mol of atoms)) | Entropy (J/(K mol of atoms)) |
| --- | --- | --- | --- | --- | --- | --- | --- | --- |
| Main | 29.46 | 33.81 | 73.43 | 133.80 | 1.30 | 13.21 | 25.37 | 47.28 |
| Repeated | 30.43 | 29.47 | 69.05 | 128.83 | 1.26 | 13.27 | 25.27 | 47.20 |

The fit over volume was repeated without an outer volume.

| Fit | B (GPa) | α volume (10⁻⁶/K) |
| --- | --- | --- |
| All volumes | 13.99 | 81.30 |
| Without the smallest | 14.91 | 74.85 |
| Without the largest | 13.66 | 84.49 |

| Value | Source | Arithmetic | Change |
| --- | --- | --- | --- |
| Volume expansion, first order (10⁻⁶/K) | supercell, mesh and strain | 128.83 − 133.80 | −4.97 |
| Volume expansion, first order (10⁻⁶/K) | the two theories | 81.30 − 133.80 | −52.50 |
| Volume expansion, quasi-harmonic over volume (10⁻⁶/K) | the two theories | 133.80 − 81.30 | 52.50 |
| Volume expansion, quasi-harmonic over volume (10⁻⁶/K) | the fit's range | 74.85 − 81.30 | −6.45 |
| Grüneisen parameter, αBV/Cv | supercell, mesh and strain | 1.26 − 1.30 | −0.04 |
| Grüneisen parameter, αBV/Cv | the two theories | −52.50 × 0.0097, which is BV/Cv in 10⁶ K | −0.51 |
| Cp (J/(K mol of atoms)) | supercell, mesh and strain | 25.27 − 25.37 | −0.10 |
| Cp (J/(K mol of atoms)) | the expansion's bar | 2 × 52.73/133.80 × 1.54, which is Cp − Cv | 1.21 |
| Vibrational entropy (J/(K mol of atoms)) | supercell, mesh and strain | 47.20 − 47.28 | −0.08 |
| Static bulk modulus (GPa) | supercell, mesh and strain | 13.27 − 13.21 | 0.06 |
| Bulk modulus, quasi-harmonic over volume (GPa) | the fit's range | 14.91 − 13.99 | 0.92 |

A value's bar is the root of the sum of the squares of its changes, and at least one in the last place that is printed.

### The polymorph's values

| At 300 K | Value | Error bar | The bar covers |
| --- | --- | --- | --- |
| Volume expansion, first order (10⁻⁶/K) | 133.8 | ±52.7 | supercell, mesh and strain; the two theories |
| Volume expansion, quasi-harmonic over volume (10⁻⁶/K) | 81.3 | ±52.9 | the two theories; the fit's range |
| Grüneisen parameter, αBV/Cv | 1.30 | ±0.51 | supercell, mesh and strain; the two theories |
| Cp (J/(K mol of atoms)) | 25.37 | ±1.21 | supercell, mesh and strain; the expansion's bar |
| Vibrational entropy (J/(K mol of atoms)) | 47.28 | ±0.08 | supercell, mesh and strain |
| Static bulk modulus (GPa) | 13.2 | ±0.1 | supercell, mesh and strain |
| Bulk modulus, quasi-harmonic over volume (GPa) | 14.0 | ±0.9 | the fit's range |
| Cp (J/(g K)) | 0.308 | ±0.015 | supercell, mesh and strain; the expansion's bar |
| Debye temperature of the hot limit, from the mean square frequency (K) | 297 | not calculated | nothing |

The linear expansion of S105 at 300 K, to first order and in 10⁻⁶/K, is:

| Run | Along a | Along b | Along c | Least principal value | Middle | Greatest |
| --- | --- | --- | --- | --- | --- | --- |
| Main | 29.5 | 33.8 | 73.4 | 20.7 | 32.3 | 80.8 |
| Repeated with other settings | 30.4 | 29.5 | 69.0 | 18.9 | 30.3 | 79.6 |

As a test, six supercells were drawn from the harmonic phonons' own distribution of displacements, with zero-point motion. This is the rms force that the harmonic constants miss in them, as a share of the whole, at the first of 100, 300 and 600 K where it passes 40%. A large share need not shift an element's mean frequency much.

| T (K) | All atoms of S105 | Cl | K | Cs | Au | Hg |
| --- | --- | --- | --- | --- | --- | --- |
| 100 | 25% | 26% | 41% | 32% | 21% | 25% |
| 300 | 60% | 60% | 83% | 85% | 39% | 50% |

No bar covers anharmonicity beyond the quasi-harmonic level or the functional's error. In S105 60% of the rms force at 300 K isn't harmonic, so its values at that temperature and above are rough. For K in S105 41% of the rms force isn't harmonic at 100 K, so that element's motion is rough from there. No separate long-range electric term is added to the phonons, so the splitting of longitudinal from transverse optical modes is missing at Γ and rough near it. Values above room temperature assume that the phase survives.

The quasi-harmonic bulk modulus rises on warming here, which is suspect. The scan over volume keeps the shape of least static energy at each volume, and not that of least free energy. In another structure, where that was tested by freeing all six strains, it had left the expansion above 300 K too low. So the quasi-harmonic values are rough, most of all when hot.

## Powder patterns and thermal motion of polymorph S105

DFT here is VASP in r²SCAN+rVV10.

The phonons here are calculated in the learned interatomic potential that was used for the structure search.

A powder pattern is how a laboratory would recognise the phase. The lines' places follow from the cell by Bragg's law, λ = 2d sin θ, and their strengths from the structure factor F = Σ f·exp(−2π² g·U·g)·exp(2πi g·r), summed over the atoms. Here g is the reciprocal vector of length 1/d, r an atom's place, U its tensor of mean square displacements, and f its scattering strength. For X-rays f starts at the atomic number and falls with sin θ/λ, and for neutrons it's a fixed length, which doesn't grow with the atomic number. Both come from standard tables for neutral, natural atoms. The wavelength is set to λ = 1.5406 Å (copper Kα₁) throughout.

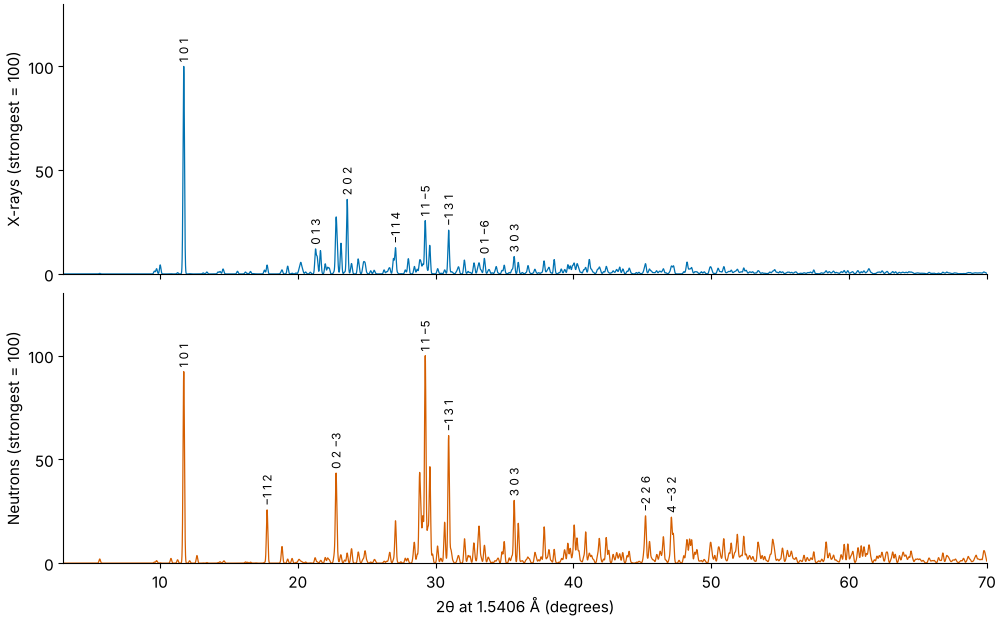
The calculated powder pattern of S105, for X-rays (top) and neutrons (bottom). Lines are given a full width of 0.12°, and some strong peaks are labelled, in the conventional cell of S105, by the reflection that adds the most at their top.

### Polymorph S105

DFT's static cell, in P1, has a = 9.082, b = 9.408 and c = 15.733 Å, with α = 101.6°, β = 94.4° and γ = 96.8°. The thermal strain comes from the learned potential's phonons in twelve strained cells. To first order it is the elastic compliance times Σ E·γ/V, where E is a mode's energy with its zero-point part, γ its Grüneisen tensor and V the volume. At 300 K that gives 0.94%, 1.03% and 2.26% along a, b and c. The cell then has a = 9.169, b = 9.506 and c = 16.091 Å, with α = 102.0°, β = 93.8° and γ = 97.2°, which is 4.2% larger in volume. The fractional coordinates are left as DFT's.

#### Thermal motion

An atom of mass m has U = Σ E·e·e*/(m·ω²), averaged over the mesh's wave vectors and summed over the branches, where E is a mode's energy with its zero-point part and e the atom's part of its eigenvector. These come from the learned potential's harmonic phonons, on a mesh of 8×8×6. A finite mesh misses a little of the longest waves' motion. At 300 K the distinct sites have the following, in Å², with B = 8π²U for the mean.

| Element and Wyckoff letter | x | y | z | Least U | Middle | Greatest | Mean U | B |
| --- | --- | --- | --- | --- | --- | --- | --- | --- |
| Cl a | 0.9011 | 0.7228 | 0.4958 | 0.0236 | 0.0297 | 0.0445 | 0.0326 | 2.57 |
| Cl a | 0.3765 | 0.0299 | 0.0541 | 0.0282 | 0.0349 | 0.0411 | 0.0347 | 2.74 |
| Cl a | 0.2716 | 0.2961 | 0.3038 | 0.0442 | 0.0662 | 0.4392 | 0.1832 | 14.46 |
| Cl a | 0.9309 | 0.6024 | 0.2632 | 0.0328 | 0.0368 | 0.0720 | 0.0472 | 3.73 |
| Cl a | 0.0155 | 0.9039 | 0.1466 | 0.0263 | 0.0609 | 0.0761 | 0.0544 | 4.30 |
| Cl a | 0.8333 | 0.4984 | 0.8590 | 0.0281 | 0.0403 | 0.1343 | 0.0676 | 5.34 |
| Cl a | 0.4862 | 0.0165 | 0.3018 | 0.0256 | 0.0405 | 0.1039 | 0.0567 | 4.47 |
| Cl a | 0.7958 | 0.0703 | 0.7511 | 0.0335 | 0.0695 | 0.0903 | 0.0644 | 5.09 |
| Cl a | 0.2667 | 0.7732 | 0.4162 | 0.0230 | 0.0601 | 0.2033 | 0.0955 | 7.54 |
| Cl a | 0.4077 | 0.2692 | 0.6819 | 0.0284 | 0.0406 | 0.0943 | 0.0544 | 4.30 |
| Cl a | 0.8742 | 0.0260 | 0.3661 | 0.0267 | 0.0688 | 0.1639 | 0.0865 | 6.83 |
| Cl a | 0.8021 | 0.3502 | 0.6111 | 0.0258 | 0.0370 | 0.0412 | 0.0347 | 2.74 |
| Cl a | 0.5302 | 0.5987 | 0.5585 | 0.0267 | 0.0396 | 0.0515 | 0.0393 | 3.10 |
| Cl a | 0.5758 | 0.9719 | 0.5290 | 0.0266 | 0.0423 | 0.0753 | 0.0481 | 3.79 |
| Cl a | 0.0820 | 0.2816 | 0.0631 | 0.0346 | 0.0428 | 0.1062 | 0.0612 | 4.83 |
| Cl a | 0.0949 | 0.0842 | 0.5894 | 0.0307 | 0.0454 | 0.1026 | 0.0596 | 4.70 |
| Cl a | 0.5945 | 0.4281 | 0.1477 | 0.0291 | 0.0343 | 0.0899 | 0.0511 | 4.04 |
| Cl a | 0.0015 | 0.7173 | 0.7237 | 0.0254 | 0.0462 | 0.0533 | 0.0417 | 3.29 |
| Cl a | 0.3033 | 0.6577 | 0.1547 | 0.0247 | 0.0442 | 0.0700 | 0.0463 | 3.66 |
| Cl a | 0.4772 | 0.6805 | 0.7905 | 0.0540 | 0.0729 | 0.0923 | 0.0731 | 5.77 |
| Cl a | 0.4118 | 0.3857 | 0.9209 | 0.0262 | 0.0445 | 0.0716 | 0.0474 | 3.74 |
| Cl a | 0.1668 | 0.6475 | 0.9300 | 0.0227 | 0.0384 | 0.0748 | 0.0453 | 3.58 |
| Cl a | 0.2701 | 0.0041 | 0.8070 | 0.0328 | 0.0517 | 0.0953 | 0.0600 | 4.73 |
| Cl a | 0.7145 | 0.3518 | 0.3744 | 0.0246 | 0.0408 | 0.0443 | 0.0366 | 2.89 |
| Cl a | 0.7312 | 0.1852 | 0.9687 | 0.0288 | 0.0432 | 0.0726 | 0.0482 | 3.81 |
| Cl a | 0.1791 | 0.4525 | 0.5400 | 0.0265 | 0.0523 | 0.0564 | 0.0451 | 3.56 |
| Cl a | 0.6732 | 0.7740 | 0.0385 | 0.0250 | 0.0400 | 0.1205 | 0.0618 | 4.88 |
| K a | 0.9227 | 0.5583 | 0.0620 | 0.0352 | 0.0411 | 0.2226 | 0.0997 | 7.87 |
| K a | 0.1136 | 0.3998 | 0.7466 | 0.0383 | 0.0788 | 0.1066 | 0.0746 | 5.89 |
| K a | 0.2745 | 0.8041 | 0.6195 | 0.0428 | 0.0606 | 0.0706 | 0.0580 | 4.58 |
| K a | 0.4576 | 0.2564 | 0.4835 | 0.0384 | 0.0446 | 0.0544 | 0.0458 | 3.62 |
| Cs a | 0.7526 | 0.1319 | 0.1760 | 0.0278 | 0.0339 | 0.0975 | 0.0531 | 4.19 |
| Cs a | 0.5846 | 0.6783 | 0.3383 | 0.0267 | 0.0334 | 0.0696 | 0.0432 | 3.41 |
| Cs a | 0.9825 | 0.9381 | 0.9280 | 0.0305 | 0.0359 | 0.0719 | 0.0461 | 3.64 |
| Au a | 0.6360 | 0.8738 | 0.7688 | 0.0292 | 0.0358 | 0.0832 | 0.0494 | 3.90 |
| Au a | 0.0984 | 0.4479 | 0.2890 | 0.0330 | 0.0464 | 0.1194 | 0.0663 | 5.23 |
| Hg a | 0.6139 | 0.3886 | 0.7754 | 0.0278 | 0.0470 | 0.1059 | 0.0602 | 4.76 |
| Hg a | 0.2700 | 0.9525 | 0.2020 | 0.0307 | 0.0439 | 0.0499 | 0.0415 | 3.28 |
| Hg a | 0.4170 | 0.6973 | 0.9951 | 0.0231 | 0.0541 | 0.0648 | 0.0473 | 3.74 |
| Hg a | 0.3418 | 0.3517 | 0.0961 | 0.0344 | 0.0365 | 0.0844 | 0.0518 | 4.09 |
| Hg a | 0.8323 | 0.0429 | 0.5676 | 0.0258 | 0.0394 | 0.0671 | 0.0441 | 3.48 |
| Hg a | 0.0549 | 0.8764 | 0.3846 | 0.0340 | 0.0523 | 0.0710 | 0.0524 | 4.14 |
| Hg a | 0.9524 | 0.4192 | 0.4521 | 0.0296 | 0.0363 | 0.0495 | 0.0385 | 3.04 |
| Hg a | 0.4904 | 0.1014 | 0.8979 | 0.0363 | 0.0393 | 0.0483 | 0.0413 | 3.26 |
| Hg a | 0.7682 | 0.6523 | 0.6385 | 0.0288 | 0.0307 | 0.0351 | 0.0315 | 2.49 |

| T (K) | Mean U of Cl | Mean U of K | Mean U of Cs | Mean U of Au | Mean U of Hg |
| --- | --- | --- | --- | --- | --- |
| 0 | 0.0053 | 0.0065 | 0.0031 | 0.0026 | 0.0024 |
| 100 | 0.0204 | 0.0241 | 0.0161 | 0.0195 | 0.0153 |
| 200 | 0.0392 | 0.0466 | 0.0317 | 0.0386 | 0.0303 |
| 300 | 0.0584 | 0.0695 | 0.0475 | 0.0578 | 0.0454 |
| 400 | 0.0776 | 0.0925 | 0.0632 | 0.0771 | 0.0605 |
| 600 | 0.1162 | 0.1385 | 0.0948 | 0.1156 | 0.0907 |
| 900 | 0.1742 | 0.2076 | 0.1421 | 0.1733 | 0.1360 |

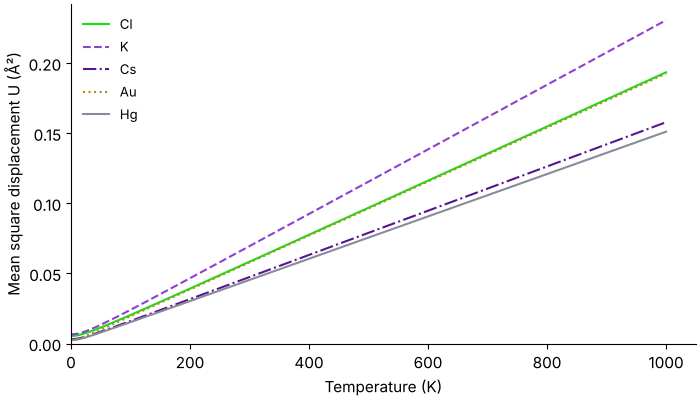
The harmonic mean square displacement along one direction in S105, averaged over directions and over each element's atoms. What remains at 0 K is zero-point motion.

#### The strongest X-ray line, worked through

For 1 0 1, d = 7.5377 Å, so 2θ = 11.73° and sin θ/λ = 0.0663 per Å. Each element's sum is over its atoms in the calculated cell of 45, and holds their phases and thermal factors.

| Element | f (electrons) | Sum, real part | Imaginary part |
| --- | --- | --- | --- |
| Cl | 16.16 | −1.190 | 1.075 |
| K | 17.74 | 3.246 | −1.798 |
| Cs | 52.65 | 2.589 | −1.409 |
| Au | 77.20 | −1.554 | 1.188 |
| Hg | 78.14 | −7.594 | 4.392 |

Adding f times each sum gives |F| = 640.3 electrons. The line's strength is |F|² times the number of equivalent reflections, 2, times the Lorentz and polarisation factor (1 + cos²2θ)/(sin²θ·cos θ) = 188.5. Neutrons have the same form without the factor 1 + cos²2θ.

#### Lines

From 2θ = 3.1° to 70°, 367 distinct reflections reach 1% of the strongest for X-rays or for neutrons. These are the 150 strongest. Reflections that overlap are listed apart.

| h k l | d (Å) | 2θ (°) | Equivalents | X-ray F (electrons) | X-ray strength (strongest = 100) | Neutron F (fm) | Neutron strength (strongest = 100) |
| --- | --- | --- | --- | --- | --- | --- | --- |
| 1 0 0 | 9.0555 | 9.76 | 2 | 84.7 | 2.5 | 10.6 | 1.3 |
| 0 1 −1 | 8.8197 | 10.02 | 2 | 114.0 | 4.4 | 3.9 | 0.2 |
| 1 0 1 | 7.5377 | 11.73 | 2 | 640.3 | 100.0 | 111.7 | 96.2 |
| 1 −1 0 | 6.9715 | 12.69 | 2 | 7.5 | 0.0 | 24.1 | 3.8 |
| −1 1 2 | 4.9851 | 17.78 | 2 | 202.5 | 4.3 | 88.8 | 26.8 |
| 0 2 −1 | 4.7011 | 18.86 | 2 | 141.1 | 1.8 | 52.1 | 8.2 |
| 0 2 0 | 4.6020 | 19.27 | 2 | 206.2 | 3.8 | 26.6 | 2.1 |
| 0 2 −2 | 4.4099 | 20.12 | 2 | 182.8 | 2.7 | 23.3 | 1.4 |
| 1 −2 1 | 4.3883 | 20.22 | 2 | 233.6 | 4.4 | 16.0 | 0.7 |
| 0 1 3 | 4.1697 | 21.29 | 2 | 386.6 | 10.8 | 8.9 | 0.2 |
| −2 1 1 | 4.1465 | 21.41 | 2 | 330.2 | 7.8 | 16.5 | 0.6 |
| 1 −2 2 | 4.1018 | 21.65 | 2 | 398.2 | 11.0 | 20.0 | 0.9 |
| −1 2 1 | 4.0374 | 22.00 | 2 | 269.4 | 4.9 | 35.5 | 2.8 |
| −1 1 3 | 4.0068 | 22.17 | 2 | 213.9 | 3.0 | 33.7 | 2.5 |
| 1 2 −1 | 3.9855 | 22.29 | 2 | 202.8 | 2.7 | 27.1 | 1.6 |
| 0 2 −3 | 3.9002 | 22.78 | 2 | 620.7 | 24.1 | 144.1 | 43.5 |
| 1 2 0 | 3.8849 | 22.87 | 2 | 390.2 | 9.5 | 46.4 | 4.5 |
| 1 2 −2 | 3.8406 | 23.14 | 2 | 491.7 | 14.6 | 41.0 | 3.4 |
| 2 0 2 | 3.7689 | 23.59 | 2 | 772.9 | 34.8 | 50.6 | 5.0 |
| 2 1 −2 | 3.7179 | 23.92 | 2 | 268.7 | 4.1 | 56.3 | 6.0 |
| 1 −2 3 | 3.6493 | 24.37 | 2 | 271.5 | 4.0 | 19.5 | 0.7 |
| 1 1 −4 | 3.6476 | 24.38 | 2 | 213.8 | 2.5 | 47.3 | 4.1 |
| 1 2 1 | 3.5873 | 24.80 | 2 | 266.3 | 3.7 | 27.3 | 1.3 |
| −1 2 2 | 3.5744 | 24.89 | 2 | 294.3 | 4.5 | 57.6 | 5.9 |
| −2 2 1 | 3.3380 | 26.68 | 2 | 230.6 | 2.4 | 56.7 | 5.0 |
| −2 1 3 | 3.3068 | 26.94 | 2 | 391.2 | 6.7 | 28.7 | 1.2 |
| −1 1 4 | 3.2883 | 27.10 | 2 | 533.2 | 12.4 | 118.6 | 21.1 |
| 1 2 2 | 3.2059 | 27.81 | 2 | 216.0 | 1.9 | 41.6 | 2.5 |
| 1 −2 4 | 3.1801 | 28.04 | 2 | 392.2 | 6.2 | 11.9 | 0.2 |
| 0 0 5 | 3.1341 | 28.46 | 2 | 210.6 | 1.7 | 61.4 | 5.1 |
| 1 2 −4 | 3.1325 | 28.47 | 2 | 153.0 | 0.9 | 53.5 | 3.9 |
| 2 0 −4 | 3.1118 | 28.66 | 2 | 221.8 | 1.9 | 54.0 | 3.9 |
| 1 −3 1 | 3.0934 | 28.84 | 2 | 364.2 | 5.1 | 171.8 | 39.3 |
| 2 2 −1 | 3.0853 | 28.92 | 2 | 271.4 | 2.8 | 91.5 | 11.1 |
| −2 2 2 | 3.0811 | 28.96 | 2 | 271.2 | 2.8 | 97.1 | 12.5 |
| 0 3 0 | 3.0680 | 29.08 | 2 | 350.7 | 4.6 | 131.8 | 22.8 |
| 1 0 −5 | 3.0523 | 29.23 | 2 | 239.3 | 2.1 | 50.6 | 3.3 |
| 1 1 −5 | 3.0506 | 29.25 | 2 | 795.8 | 23.4 | 277.6 | 100.0 |
| 1 −3 0 | 3.0406 | 29.35 | 2 | 232.1 | 2.0 | 71.9 | 6.7 |
| 2 −2 3 | 3.0313 | 29.44 | 2 | 58.3 | 0.1 | 100.6 | 13.0 |
| 1 −3 2 | 3.0290 | 29.46 | 2 | 106.6 | 0.4 | 49.5 | 3.1 |
| 2 2 0 | 3.0194 | 29.56 | 2 | 212.5 | 1.6 | 47.3 | 2.8 |
| 2 1 −4 | 3.0174 | 29.58 | 2 | 553.7 | 11.1 | 146.8 | 27.4 |
| 1 1 4 | 3.0152 | 29.60 | 2 | 69.3 | 0.2 | 121.6 | 18.8 |
| 3 −1 0 | 2.9976 | 29.78 | 2 | 53.0 | 0.1 | 60.0 | 4.5 |
| 1 −1 5 | 2.9625 | 30.14 | 2 | 248.9 | 2.1 | 81.8 | 8.2 |
| 2 −1 4 | 2.9176 | 30.62 | 2 | 73.1 | 0.2 | 50.0 | 3.0 |
| 3 0 1 | 2.9133 | 30.66 | 2 | 217.3 | 1.6 | 124.7 | 18.5 |
| −1 3 1 | 2.8872 | 30.95 | 2 | 792.1 | 20.5 | 230.6 | 62.0 |
| 2 1 3 | 2.8731 | 31.10 | 2 | 36.0 | 0.0 | 66.8 | 5.2 |
| −3 1 2 | 2.8215 | 31.69 | 2 | 293.6 | 2.7 | 50.9 | 2.9 |
| 0 1 5 | 2.7873 | 32.09 | 2 | 431.6 | 5.6 | 77.4 | 6.5 |
| 3 1 −1 | 2.7855 | 32.11 | 2 | 105.3 | 0.3 | 52.1 | 3.0 |
| −2 2 3 | 2.7834 | 32.13 | 2 | 159.8 | 0.8 | 54.8 | 3.3 |
| 3 0 2 | 2.7314 | 32.76 | 2 | 177.3 | 0.9 | 61.5 | 4.0 |
| 1 3 −3 | 2.7301 | 32.78 | 2 | 157.0 | 0.7 | 52.5 | 2.9 |
| 2 −3 0 | 2.7269 | 32.82 | 2 | 301.7 | 2.6 | 55.5 | 3.2 |
| 0 2 4 | 2.7062 | 33.07 | 2 | 73.9 | 0.2 | 64.9 | 4.3 |
| 2 0 −5 | 2.6992 | 33.16 | 2 | 414.3 | 4.8 | 128.2 | 16.9 |
| 0 1 −6 | 2.6700 | 33.54 | 2 | 452.0 | 5.6 | 76.0 | 5.8 |
| 3 1 −3 | 2.6045 | 34.41 | 2 | 360.2 | 3.4 | 17.3 | 0.3 |
| 1 3 −4 | 2.5626 | 34.99 | 2 | 407.1 | 4.2 | 104.8 | 10.2 |
| 2 1 4 | 2.5372 | 35.35 | 2 | 166.0 | 0.7 | 53.6 | 2.6 |
| 3 0 3 | 2.5126 | 35.71 | 2 | 585.5 | 8.2 | 187.3 | 31.4 |
| −2 2 4 | 2.4925 | 36.00 | 2 | 429.8 | 4.4 | 146.4 | 18.9 |
| 2 −2 5 | 2.4454 | 36.72 | 2 | 352.7 | 2.8 | 15.9 | 0.2 |
| 3 2 −1 | 2.4144 | 37.21 | 2 | 301.2 | 2.0 | 75.3 | 4.7 |
| 2 3 0 | 2.3866 | 37.66 | 2 | 150.2 | 0.5 | 62.2 | 3.1 |
| 3 2 0 | 2.3735 | 37.88 | 2 | 515.2 | 5.6 | 133.6 | 14.3 |
| −1 2 5 | 2.3708 | 37.92 | 2 | 132.2 | 0.4 | 75.4 | 4.6 |
| 1 −4 1 | 2.3525 | 38.23 | 2 | 278.1 | 1.6 | 80.0 | 5.1 |
| 3 −3 1 | 2.3301 | 38.61 | 2 | 581.5 | 6.8 | 93.4 | 6.8 |
| 3 0 4 | 2.2887 | 39.34 | 2 | 200.2 | 0.8 | 69.2 | 3.6 |
| 4 −1 0 | 2.2749 | 39.58 | 2 | 224.5 | 1.0 | 80.6 | 4.8 |
| 3 −2 4 | 2.2738 | 39.60 | 2 | 404.5 | 3.1 | 80.4 | 4.8 |
| −4 1 1 | 2.2646 | 39.77 | 2 | 428.5 | 3.5 | 94.6 | 6.6 |
| 1 3 3 | 2.2556 | 39.94 | 2 | 414.5 | 3.2 | 40.7 | 1.2 |
| 2 1 5 | 2.2492 | 40.06 | 2 | 510.4 | 4.9 | 156.1 | 17.7 |
| 4 −1 1 | 2.2382 | 40.26 | 2 | 386.4 | 2.7 | 125.5 | 11.3 |
| −2 2 5 | 2.2306 | 40.40 | 2 | 272.3 | 1.4 | 85.8 | 5.3 |
| 0 4 −4 | 2.2049 | 40.90 | 2 | 397.1 | 2.8 | 147.3 | 15.2 |
| 1 −1 7 | 2.1911 | 41.17 | 2 | 439.1 | 3.4 | 59.3 | 2.4 |
| 2 3 2 | 2.1551 | 41.88 | 2 | 377.0 | 2.4 | 129.9 | 11.3 |
| 4 1 −2 | 2.1311 | 42.38 | 2 | 422.1 | 2.9 | 135.5 | 12.1 |
| 4 0 2 | 2.1220 | 42.57 | 2 | 174.3 | 0.5 | 97.7 | 6.2 |
| −2 3 4 | 2.1072 | 42.88 | 2 | 217.1 | 0.8 | 77.1 | 3.8 |
| 3 −2 5 | 2.0942 | 43.16 | 2 | 307.3 | 1.5 | 77.2 | 3.8 |
| 1 −4 5 | 2.0610 | 43.89 | 2 | 271.2 | 1.1 | 74.5 | 3.4 |
| −3 3 3 | 2.0540 | 44.05 | 2 | 258.1 | 1.0 | 64.8 | 2.6 |
| −2 2 6 | 2.0034 | 45.23 | 2 | 333.1 | 1.6 | 137.9 | 11.2 |
| 1 4 −5 | 2.0021 | 45.26 | 2 | 449.3 | 2.9 | 142.1 | 11.8 |
| 4 1 −4 | 1.9907 | 45.53 | 2 | 339.9 | 1.6 | 126.2 | 9.2 |
| 0 4 −6 | 1.9501 | 46.53 | 2 | 402.1 | 2.2 | 148.2 | 12.3 |
| 4 −3 2 | 1.9277 | 47.11 | 2 | 416.6 | 2.2 | 186.4 | 19.0 |
| 4 2 0 | 1.9255 | 47.16 | 2 | 240.9 | 0.7 | 68.9 | 2.6 |
| 3 −2 6 | 1.9217 | 47.26 | 2 | 451.0 | 2.6 | 143.2 | 11.1 |
| 1 −5 2 | 1.8934 | 48.01 | 2 | 289.7 | 1.0 | 83.2 | 3.7 |
| 4 0 4 | 1.8844 | 48.26 | 2 | 593.7 | 4.3 | 135.1 | 9.6 |
| 1 0 8 | 1.8782 | 48.43 | 2 | 96.2 | 0.1 | 115.8 | 7.0 |
| 4 2 1 | 1.8726 | 48.58 | 2 | 431.9 | 2.2 | 131.2 | 8.9 |
| 2 3 4 | 1.8646 | 48.80 | 2 | 219.6 | 0.6 | 94.9 | 4.6 |
| 2 −3 7 | 1.8594 | 48.95 | 2 | 123.9 | 0.2 | 78.5 | 3.2 |
| 2 −4 6 | 1.8247 | 49.94 | 2 | 338.5 | 1.3 | 90.0 | 4.0 |
| 2 2 −8 | 1.8238 | 49.97 | 2 | 229.0 | 0.6 | 72.0 | 2.6 |
| −3 1 7 | 1.8138 | 50.26 | 2 | 29.9 | 0.0 | 81.8 | 3.3 |
| 2 4 2 | 1.7937 | 50.87 | 2 | 299.3 | 1.0 | 85.7 | 3.5 |
| 2 −1 8 | 1.7917 | 50.93 | 2 | 411.5 | 1.8 | 131.8 | 8.3 |
| 2 −2 8 | 1.7791 | 51.31 | 2 | 270.1 | 0.8 | 84.6 | 3.4 |
| 1 2 7 | 1.7749 | 51.44 | 2 | 218.5 | 0.5 | 88.9 | 3.7 |
| 3 −1 7 | 1.7742 | 51.46 | 2 | 260.7 | 0.7 | 101.5 | 4.9 |
| 3 1 6 | 1.7662 | 51.71 | 2 | 182.6 | 0.3 | 75.8 | 2.7 |
| 3 −2 7 | 1.7632 | 51.81 | 2 | 261.4 | 0.7 | 85.4 | 3.4 |
| 3 3 3 | 1.7605 | 51.89 | 2 | 361.4 | 1.4 | 152.3 | 10.8 |
| −2 5 1 | 1.7510 | 52.20 | 2 | 251.9 | 0.7 | 81.3 | 3.0 |
| 3 4 −1 | 1.7469 | 52.33 | 2 | 184.4 | 0.3 | 91.9 | 3.9 |
| 3 4 −3 | 1.7458 | 52.36 | 2 | 390.6 | 1.6 | 108.4 | 5.4 |
| 5 1 −1 | 1.7456 | 52.37 | 2 | 318.8 | 1.0 | 103.4 | 4.9 |
| −5 2 2 | 1.7332 | 52.77 | 2 | 265.0 | 0.7 | 75.2 | 2.6 |
| −4 4 1 | 1.7149 | 53.38 | 2 | 141.1 | 0.2 | 79.2 | 2.8 |
| 3 4 −4 | 1.7137 | 53.42 | 2 | 233.9 | 0.5 | 77.2 | 2.6 |
| 5 1 −3 | 1.7115 | 53.50 | 2 | 274.6 | 0.7 | 105.7 | 4.9 |
| 2 4 3 | 1.7002 | 53.88 | 2 | 175.3 | 0.3 | 82.9 | 3.0 |
| −5 2 3 | 1.6840 | 54.44 | 2 | 282.3 | 0.7 | 142.5 | 8.7 |
| 4 −1 6 | 1.6814 | 54.53 | 2 | 170.7 | 0.3 | 99.5 | 4.2 |
| 3 4 −5 | 1.6642 | 55.15 | 2 | 175.7 | 0.3 | 77.2 | 2.5 |
| −1 1 9 | 1.6538 | 55.52 | 2 | 137.4 | 0.2 | 94.2 | 3.7 |
| 4 −4 4 | 1.6499 | 55.66 | 2 | 296.5 | 0.8 | 77.9 | 2.5 |
| 0 3 7 | 1.6457 | 55.82 | 2 | 246.0 | 0.5 | 101.3 | 4.2 |
| 5 −3 3 | 1.6029 | 57.44 | 2 | 451.9 | 1.7 | 106.2 | 4.5 |
| 3 −4 7 | 1.5802 | 58.35 | 2 | 304.5 | 0.7 | 129.0 | 6.4 |
| 0 6 −3 | 1.5670 | 58.89 | 2 | 309.4 | 0.7 | 84.7 | 2.7 |
| 3 3 5 | 1.5543 | 59.42 | 2 | 303.2 | 0.7 | 90.8 | 3.1 |
| 3 2 −9 | 1.5486 | 59.66 | 2 | 334.3 | 0.8 | 131.4 | 6.4 |
| 4 4 −2 | 1.5426 | 59.91 | 2 | 375.7 | 1.1 | 145.5 | 7.8 |
| 5 −4 0 | 1.5334 | 60.31 | 2 | 179.7 | 0.2 | 85.4 | 2.7 |
| 2 2 −10 | 1.5253 | 60.66 | 2 | 351.2 | 0.9 | 117.9 | 5.1 |
| 2 −6 0 | 1.5203 | 60.89 | 2 | 221.4 | 0.4 | 116.3 | 4.9 |
| 1 0 10 | 1.5201 | 60.89 | 2 | 290.2 | 0.6 | 91.4 | 3.0 |
| 4 −4 6 | 1.5157 | 61.09 | 2 | 268.4 | 0.5 | 114.2 | 4.7 |
| −1 6 1 | 1.5119 | 61.26 | 2 | 228.4 | 0.4 | 103.3 | 3.8 |
| 2 2 8 | 1.5076 | 61.45 | 2 | 401.4 | 1.1 | 118.0 | 5.0 |
| 2 4 5 | 1.5065 | 61.50 | 2 | 293.3 | 0.6 | 92.6 | 3.1 |
| 3 5 0 | 1.4805 | 62.70 | 2 | 255.1 | 0.4 | 92.5 | 3.0 |
| −6 2 2 | 1.4784 | 62.80 | 2 | 210.5 | 0.3 | 87.2 | 2.6 |
| 5 3 −4 | 1.4669 | 63.35 | 2 | 246.5 | 0.4 | 90.4 | 2.8 |
| 3 1 −10 | 1.4605 | 63.66 | 2 | 170.9 | 0.2 | 85.8 | 2.5 |
| 1 3 8 | 1.4548 | 63.94 | 2 | 133.9 | 0.1 | 93.0 | 2.9 |
| −2 6 2 | 1.4436 | 64.50 | 2 | 359.2 | 0.8 | 129.5 | 5.6 |
| −3 5 5 | 1.3991 | 66.81 | 2 | 311.2 | 0.6 | 117.5 | 4.4 |
| 1 −7 3 | 1.3560 | 69.23 | 2 | 224.8 | 0.3 | 104.0 | 3.3 |

### Limits

As a test, six supercells were drawn from the harmonic phonons' own distribution of displacements, with zero-point motion. This is the rms force that the harmonic constants miss in them, as a share of the whole, at the first of 100, 300 and 600 K where it passes 40%. A large share need not shift an element's mean frequency much.

| T (K) | All atoms of S105 | Cl | K | Cs | Au | Hg |
| --- | --- | --- | --- | --- | --- | --- |
| 100 | 25% | 26% | 41% | 32% | 21% | 25% |
| 300 | 60% | 60% | 83% | 85% | 39% | 50% |

Texture, absorption, anomalous scattering and diffuse scattering are left out. Neutrons are strongly absorbed by natural Hg, and that absorption is left out. In S105 60% of the rms force at 300 K isn't harmonic, so its values at that temperature and above are rough. For K in S105 41% of the rms force isn't harmonic at 100 K, so that element's motion is rough from there. No separate long-range electric term is added to the phonons, so the splitting of longitudinal from transverse optical modes is missing at Γ and rough near it.
